# Simulated properties of ZrBClO3, polymorph S3

The nominal charges in ZrBClO3 are Zr +4, B +3, Cl -1 and O -2. A structure search gave the polymorphs and their orderings their names. “The learned potential” is the interatomic potential of that search. These logs supplement a report on the compound, whose other calculations supply the inputs that aren't derived here.

S3, an ordered state, as relaxed in r²SCAN+rVV10 with no U, in fractional coordinates:
P212121; a 5.741, b 7.112, c 7.982, α 90.0, β 90.0, γ 90.0
Zr 4a 0.946 0.241 0.301
B 4a 0.763 0.025 0.982
Cl 4a 0.180 0.971 0.707
O 4a 0.808 0.833 0.007
O 4a 0.162 0.666 0.424
O 4a 0.623 0.049 0.843
Zr has 7 Cl/O at 1.97–2.72 Å; B has 3 O at 1.33–1.40 Å.
By those neighbours, the Zr polyhedra share corners and edges with one another and form a three-dimensional network; no two B share an anion. All the bonds between cations and anions together form a three-dimensional network.

A calculation below may use another cell or other axes, or relax the structure again.

## Thermal expansion and heat capacity of polymorph S3

The phonons here are calculated in the learned interatomic potential that was used for the structure search.

A harmonic crystal doesn't expand. A real one does because its frequencies change with strain, so that straining it can lower the phonons' free energy at the cost of some elastic energy. Two routes are taken. The first expands to first order about the static structure, which gives every direction. The second finds the least of the free energy over several volumes, which also gives the bulk modulus against temperature, but it keeps the static shape of the cell at each volume. Neither includes the change of frequency that the phonons' own amplitudes bring.

### Polymorph S3

The structure (P2_12_12_1, 24 atoms) was taken from DFT and relaxed again in the learned potential, since phonons need a structure at rest in the forces that are used. Its volume went from 13.577 to 13.525 Å³ per atom, a change of −0.4%, and the furthest that an atom moved within the cell was 0.041 Å. The conventional cell is then a = 5.742, b = 7.089 and c = 7.975 Å, with α = 90.0°, β = 90.0° and γ = 90.0°.

The force constants come from moving each of the 24 atoms of the primitive cell by ±0.02 Å along three axes, in a supercell of 3048 atoms. On a mesh of 10×8×8 wave vectors, which avoids Γ, the frequencies reach 45.45 THz and average 14.28 THz. The lowest is 0.42 THz, so none is imaginary.

The mesh's modes are spread as follows, per atom of the crystal. Each mode is divided among the elements by their shares of its kinetic energy.

| Frequency (THz) | All | B | O | Cl | Zr |
| --- | --- | --- | --- | --- | --- |
| 0.00 to 1.52 | 0.0112 | 0.0006 | 0.0029 | 0.0023 | 0.0054 |
| 1.52 to 3.03 | 0.1975 | 0.0077 | 0.0495 | 0.0772 | 0.0630 |
| 3.03 to 4.55 | 0.2745 | 0.0117 | 0.0726 | 0.0996 | 0.0906 |
| 4.55 to 6.06 | 0.3346 | 0.0140 | 0.1040 | 0.1209 | 0.0957 |
| 6.06 to 7.58 | 0.3310 | 0.0142 | 0.1829 | 0.0625 | 0.0714 |
| 7.58 to 9.09 | 0.3254 | 0.0151 | 0.1566 | 0.0862 | 0.0675 |
| 9.09 to 10.61 | 0.1924 | 0.0094 | 0.0808 | 0.0451 | 0.0571 |
| 10.61 to 12.12 | 0.1132 | 0.0128 | 0.0845 | 0.0027 | 0.0132 |
| 12.12 to 13.64 | 0.0865 | 0.0077 | 0.0659 | 0.0013 | 0.0115 |
| 13.64 to 15.15 | 0.0645 | 0.0052 | 0.0514 | 0.0008 | 0.0071 |
| 15.15 to 16.67 | 0.0691 | 0.0068 | 0.0540 | 0.0006 | 0.0077 |
| 16.67 to 18.18 | 0.1668 | 0.0134 | 0.1501 | 0.0004 | 0.0029 |
| 18.18 to 19.70 | 0.0833 | 0.0617 | 0.0214 | 0.0000 | 0.0002 |
| 19.70 to 21.21 | 0.0833 | 0.0588 | 0.0238 | 0.0001 | 0.0006 |
| 21.21 to 22.73 | 0.0904 | 0.0085 | 0.0802 | 0.0000 | 0.0017 |
| 22.73 to 24.24 | 0.0763 | 0.0084 | 0.0662 | 0.0001 | 0.0017 |
| 28.79 to 30.30 | 0.1371 | 0.0102 | 0.1256 | 0.0000 | 0.0013 |
| 30.30 to 31.82 | 0.0296 | 0.0022 | 0.0271 | 0.0000 | 0.0003 |
| 34.85 to 36.36 | 0.1324 | 0.0887 | 0.0433 | 0.0000 | 0.0004 |
| 36.36 to 37.88 | 0.0342 | 0.0226 | 0.0114 | 0.0000 | 0.0002 |
| 40.91 to 42.42 | 0.0436 | 0.0321 | 0.0114 | 0.0000 | 0.0001 |
| 42.42 to 43.94 | 0.0650 | 0.0471 | 0.0178 | 0.0000 | 0.0001 |
| 43.94 to 45.45 | 0.0581 | 0.0412 | 0.0168 | 0.0000 | 0.0001 |

#### Heat capacity and entropy

With x = hν/kT, a mode adds k·x²eˣ/(eˣ − 1)² to the heat capacity, k[x/(eˣ − 1) − ln(1 − e⁻ˣ)] to the entropy, and hν/2 + kT ln(1 − e⁻ˣ) to the free energy. These are averaged over the mesh, and given per atom. The mean square frequency is 337.41 THz², which corresponds to a Debye temperature of (h/k)·√(5⟨ν²⟩/3) = 1138 K.

| T (K) | Free energy (meV) | Energy (meV) | Entropy (k) | Cv (k) | Cv (J/(g K)) |
| --- | --- | --- | --- | --- | --- |
| 0 | 88.57 | 88.57 | 0.0000 | 0.0000 | 0.0000 |
| 30 | 88.55 | 88.64 | 0.0344 | 0.1051 | 0.0283 |
| 40 | 88.51 | 88.78 | 0.0779 | 0.2057 | 0.0553 |
| 50 | 88.42 | 89.00 | 0.1361 | 0.3218 | 0.0866 |
| 75 | 87.93 | 90.03 | 0.3248 | 0.6297 | 0.1694 |
| 100 | 86.99 | 91.69 | 0.5454 | 0.9094 | 0.2446 |
| 125 | 85.57 | 93.91 | 0.7742 | 1.1432 | 0.3075 |
| 150 | 83.66 | 96.59 | 1.0003 | 1.3371 | 0.3596 |
| 200 | 78.41 | 103.04 | 1.4286 | 1.6392 | 0.4409 |
| 250 | 71.40 | 110.61 | 1.8199 | 1.8657 | 0.5018 |
| 300 | 62.78 | 119.04 | 2.1763 | 2.0428 | 0.5494 |
| 350 | 52.69 | 128.16 | 2.5023 | 2.1851 | 0.5877 |
| 400 | 41.26 | 137.84 | 2.8019 | 2.3011 | 0.6189 |
| 450 | 28.58 | 147.96 | 3.0786 | 2.3966 | 0.6446 |
| 500 | 14.76 | 158.47 | 3.3353 | 2.4758 | 0.6659 |
| 600 | −16.02 | 180.35 | 3.7981 | 2.5970 | 0.6985 |
| 700 | −50.54 | 203.12 | 4.2052 | 2.6831 | 0.7216 |
| 800 | −88.37 | 226.53 | 4.5678 | 2.7456 | 0.7384 |
| 900 | −129.16 | 250.40 | 4.8940 | 2.7920 | 0.7509 |
| 1000 | −172.63 | 274.61 | 5.1901 | 2.8272 | 0.7604 |

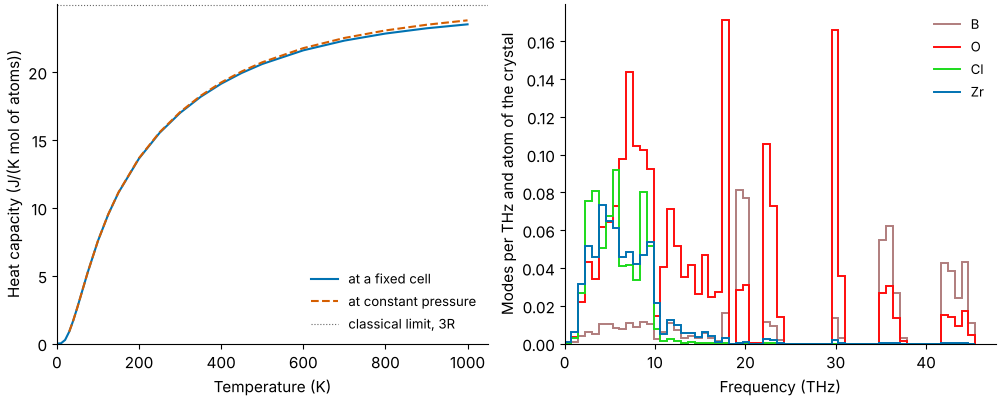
The lattice's heat capacity in S3 (left), and the density of the phonons from which it comes, divided among the elements by their shares of each mode's kinetic energy (right).

#### Stiffness

The cell was strained by ±0.6% in each of the six Voigt directions, with shears as engineering strains, and its atoms were relaxed each time. x, y and z are the Cartesian axes in which the conventional cell's unit vectors are a = (1.000, 0.000, 0.000), b = (0.000, 1.000, 0.000), c = (0.000, 0.000, 1.000). Stresses are in GPa, and positive in tension.

| Strain | xx | yy | zz | yz | xz | xy | Energy (meV/atom) | Largest shift (Å) |
| --- | --- | --- | --- | --- | --- | --- | --- | --- |
| +xx | 0.444 | 0.235 | 0.360 | 0.000 | 0.000 | 0.000 | 0.119 | 0.017 |
| −xx | −0.480 | −0.248 | −0.384 | 0.000 | 0.000 | 0.000 | 0.125 | 0.016 |
| +yy | 0.237 | 1.191 | 0.509 | 0.000 | 0.000 | 0.000 | 0.308 | 0.014 |
| −yy | −0.245 | −1.210 | −0.525 | 0.000 | 0.000 | 0.000 | 0.311 | 0.014 |
| +zz | 0.361 | 0.511 | 0.954 | 0.000 | 0.000 | 0.000 | 0.241 | 0.029 |
| −zz | −0.379 | −0.524 | −0.944 | 0.000 | 0.000 | 0.000 | 0.240 | 0.030 |
| +yz | −0.003 | −0.004 | −0.003 | 0.605 | 0.000 | 0.000 | 0.158 | 0.003 |
| −yz | −0.003 | −0.004 | −0.003 | −0.605 | 0.000 | 0.000 | 0.158 | 0.003 |
| +xz | −0.003 | −0.006 | −0.007 | 0.000 | 0.539 | 0.000 | 0.142 | 0.003 |
| −xz | −0.003 | −0.006 | −0.007 | 0.000 | −0.539 | 0.000 | 0.142 | 0.003 |
| +xy | 0.000 | 0.000 | −0.002 | 0.000 | 0.000 | 0.307 | 0.083 | 0.006 |
| −xy | 0.000 | 0.000 | −0.002 | 0.000 | 0.000 | −0.307 | 0.083 | 0.006 |

Each column of the stiffness is the difference between two such stresses over 0.012. So C₁₁ = (0.444 − (−0.480))/0.012 = 77.0 GPa. Making the matrix symmetric and giving it the relaxed structure's symmetry changes no entry by more than 0.2 GPa.

| C (GPa) | xx | yy | zz | yz | xz | xy |
| --- | --- | --- | --- | --- | --- | --- |
| xx | 77.0 | 40.2 | 61.9 | 0.0 | 0.0 | 0.0 |
| yy | 40.2 | 200.0 | 86.2 | 0.0 | 0.0 | 0.0 |
| zz | 61.9 | 86.2 | 158.2 | 0.0 | 0.0 | 0.0 |
| yz | 0.0 | 0.0 | 0.0 | 100.8 | 0.0 | 0.0 |
| xz | 0.0 | 0.0 | 0.0 | 0.0 | 89.9 | 0.0 |
| xy | 0.0 | 0.0 | 0.0 | 0.0 | 0.0 | 51.1 |

Its least eigenvalue is 43.3 GPa, so it resists every strain. Its inverse is the compliance S, and one over the sum of S's upper left nine entries is the static bulk modulus under even pressure, 70.0 GPa.

#### Grüneisen parameters

The force constants were calculated again in each of the twelve strained cells. A mode with eigenvector e and angular frequency ω then has γᵢ = −⟨e|∂D/∂εᵢ|e⟩/(2ω²) = −∂ln ω/∂εᵢ, where D is the dynamical matrix, and its volume parameter is the mean of γ along x, y and z. The optical modes at Γ are these. Each tensor is given the relaxed structure's symmetry, since a supercell can have less. Modes within 0.005 THz share their mean. No separate long-range electric term is added to the phonons, so the splitting of longitudinal from transverse optical modes is missing at Γ and rough near it.

| Mode | THz | Mostly | γ xx | γ yy | γ zz | γ volume |
| --- | --- | --- | --- | --- | --- | --- |
| 4 | 2.35 | Cl 46% | 4.16 | −0.15 | 0.74 | 1.59 |
| 5 | 2.63 | Zr 55% | 1.36 | 0.77 | 0.40 | 0.84 |
| 6 | 2.73 | Cl 67% | 3.01 | 0.98 | −0.50 | 1.16 |
| 7 | 3.46 | Cl 79% | 1.70 | 1.76 | 2.21 | 1.89 |
| 8 | 3.46 | Cl 52% | 1.70 | 1.76 | 2.21 | 1.89 |
| 9 | 3.98 | O 46% | −0.14 | −0.87 | −0.03 | −0.35 |
| 10 | 4.39 | Cl 40% | −1.00 | −0.02 | −3.39 | −1.47 |
| 11 | 4.46 | Cl 56% | −0.06 | 0.66 | 1.15 | 0.59 |
| 12 | 4.69 | Cl 53% | 0.59 | 1.14 | 0.52 | 0.75 |
| 13 | 4.70 | Cl 47% | 0.52 | −1.08 | −0.42 | −0.33 |
| 14 | 4.99 | Zr 51% | 0.24 | 0.75 | 1.09 | 0.69 |
| 15 | 5.19 | Zr 70% | 0.00 | −0.21 | −0.72 | −0.31 |
| 16 | 5.39 | O 54% | 0.53 | 0.00 | −0.76 | −0.07 |
| 17 | 5.44 | Cl 54% | −0.11 | 0.49 | −1.91 | −0.51 |
| 18 | 5.50 | O 50% | −0.37 | −0.33 | −2.23 | −0.98 |
| 19 | 5.78 | Cl 67% | −0.33 | 1.02 | −1.23 | −0.18 |
| 20 | 5.81 | O 81% | 0.78 | −0.13 | −0.18 | 0.16 |
| 21 | 6.18 | O 47% | 1.27 | 0.35 | 1.14 | 0.92 |
| 22 | 6.36 | Zr 61% | 1.03 | 0.75 | 1.54 | 1.10 |
| 23 | 6.74 | O 85% | 0.49 | −0.48 | 1.15 | 0.39 |
| 24 | 6.91 | Cl 41% | 0.62 | 1.65 | 0.74 | 1.00 |
| 25 | 7.02 | Zr 37% | 0.46 | 0.46 | 0.11 | 0.34 |
| 26 | 7.18 | O 47% | 0.11 | 0.44 | 0.43 | 0.32 |
| 27 | 7.29 | O 48% | 0.85 | 0.16 | 0.51 | 0.51 |
| 28 | 7.40 | O 69% | 0.31 | −0.16 | −0.15 | 0.00 |
| 29 | 7.77 | O 90% | 0.91 | 0.13 | −0.48 | 0.19 |
| 30 | 8.27 | Cl 70% | 0.50 | 1.92 | 0.81 | 1.08 |
| 31 | 8.31 | O 54% | 0.93 | 0.04 | 0.14 | 0.37 |
| 32 | 8.34 | Cl 37% | 0.58 | 0.74 | 0.49 | 0.60 |
| 33 | 8.36 | O 57% | −0.36 | 0.10 | 0.18 | −0.03 |
| 34 | 8.79 | O 84% | 0.19 | 0.28 | 1.14 | 0.53 |
| 35 | 9.11 | Cl 61% | 0.36 | 1.68 | −0.36 | 0.56 |
| 36 | 9.20 | O 84% | 0.68 | 1.22 | 0.87 | 0.93 |
| 37 | 9.23 | O 45% | 0.72 | 1.28 | 0.82 | 0.94 |
| 38 | 9.53 | Cl 45% | 0.11 | 1.52 | −0.04 | 0.53 |
| 39 | 9.78 | Zr 51% | 0.82 | 0.95 | 1.45 | 1.07 |
| 40 | 10.17 | Zr 64% | 0.92 | 0.56 | 1.35 | 0.94 |
| 41 | 11.33 | O 75% | 2.28 | 2.81 | 4.36 | 3.15 |
| 42 | 11.34 | O 69% | 2.03 | 3.04 | 3.10 | 2.72 |
| 43 | 11.36 | O 77% | 1.50 | 2.20 | 2.82 | 2.18 |
| 44 | 12.67 | O 79% | 0.69 | 1.41 | 1.35 | 1.15 |
| 45 | 12.88 | O 80% | 1.67 | 2.59 | 3.05 | 2.44 |
| 46 | 13.22 | O 84% | 0.67 | 1.55 | 1.20 | 1.14 |
| 47 | 15.71 | O 78% | 0.23 | 0.81 | 0.72 | 0.59 |
| 48 | 15.96 | O 85% | 0.50 | 1.03 | 1.09 | 0.88 |
| 49 | 17.37 | O 89% | 0.12 | 0.67 | 0.24 | 0.35 |
| 50 | 17.39 | O 95% | 0.25 | 0.56 | 0.51 | 0.44 |
| 51 | 17.91 | O 88% | 0.05 | 0.51 | 0.28 | 0.28 |
| 52 | 18.11 | O 88% | 0.20 | 0.58 | 0.44 | 0.41 |
| 53 | 19.33 | B 74% | −0.44 | −0.27 | −0.55 | −0.42 |
| 54 | 19.46 | B 74% | −0.45 | −0.28 | −0.69 | −0.47 |
| 55 | 19.71 | B 75% | −0.46 | −0.32 | −0.45 | −0.41 |
| 56 | 20.06 | B 70% | −0.37 | −0.19 | −0.35 | −0.30 |
| 57 | 21.94 | O 89% | 0.40 | 0.70 | 0.84 | 0.65 |
| 58 | 22.12 | O 89% | 0.35 | 0.52 | 0.80 | 0.56 |
| 59 | 22.28 | O 90% | 0.37 | 0.52 | 0.77 | 0.55 |
| 60 | 23.90 | O 85% | 0.41 | 0.60 | 0.87 | 0.63 |
| 61 | 29.94 | O 91% | 0.07 | 0.45 | 0.35 | 0.29 |
| 62 | 29.97 | O 93% | 0.05 | 0.36 | 0.33 | 0.25 |
| 63 | 30.13 | O 89% | 0.03 | 0.46 | 0.24 | 0.24 |
| 64 | 30.28 | O 93% | 0.06 | 0.39 | 0.32 | 0.26 |
| 65 | 35.08 | B 67% | 0.10 | 0.21 | 0.58 | 0.29 |
| 66 | 35.25 | B 68% | 0.13 | 0.17 | 0.53 | 0.28 |
| 67 | 35.66 | B 68% | 0.15 | 0.31 | 0.59 | 0.35 |
| 68 | 36.61 | B 65% | 0.22 | 0.10 | 0.67 | 0.33 |
| 69 | 41.65 | B 75% | 0.49 | 0.89 | 0.93 | 0.77 |
| 70 | 42.56 | B 72% | 0.42 | 0.79 | 0.88 | 0.70 |
| 71 | 43.39 | B 72% | 0.39 | 0.77 | 0.78 | 0.65 |
| 72 | 44.54 | B 71% | 0.35 | 0.67 | 0.68 | 0.57 |

Over the whole mesh, with the branches numbered by frequency at each wave vector:

| Branch | Range (THz) | Mean γ | Its standard deviation | Heat capacity at 300 K (k) | Mostly |
| --- | --- | --- | --- | --- | --- |
| 1 | 0.42 to 2.63 | 0.21 | 0.63 | 0.992 | Zr 38% |
| 2 | 0.50 to 2.66 | 0.17 | 0.47 | 0.990 | Cl 37% |
| 3 | 0.96 to 2.92 | 0.63 | 0.56 | 0.988 | Cl 42% |
| 4 | 2.09 to 2.96 | 0.53 | 0.52 | 0.986 | Cl 41% |
| 5 | 2.60 to 3.22 | 0.68 | 0.48 | 0.982 | Cl 39% |
| 6 | 2.64 to 3.32 | 0.81 | 0.51 | 0.980 | Cl 45% |
| 7 | 3.24 to 3.65 | 0.86 | 0.53 | 0.975 | Cl 49% |
| 8 | 3.33 to 3.74 | 1.03 | 0.54 | 0.974 | Cl 54% |
| 9 | 3.76 to 4.21 | 0.35 | 0.44 | 0.967 | Zr 39% |
| 10 | 3.89 to 4.43 | 0.38 | 0.30 | 0.964 | Zr 37% |
| 11 | 4.12 to 4.58 | 0.35 | 0.42 | 0.960 | Zr 36% |
| 12 | 4.17 to 4.71 | 0.49 | 0.30 | 0.958 | Zr 35% |
| 13 | 4.67 to 5.18 | 0.21 | 0.32 | 0.952 | O 34% |
| 14 | 4.76 to 5.25 | 0.33 | 0.27 | 0.950 | Zr 34% |
| 15 | 4.89 to 5.49 | 0.04 | 0.27 | 0.945 | Cl 34% |
| 16 | 4.96 to 5.53 | −0.02 | 0.26 | 0.942 | O 33% |
| 17 | 5.06 to 5.91 | −0.23 | 0.21 | 0.937 | Cl 40% |
| 18 | 5.17 to 5.95 | −0.22 | 0.18 | 0.935 | Cl 43% |
| 19 | 5.79 to 6.10 | 0.16 | 0.19 | 0.928 | Cl 39% |
| 20 | 5.85 to 6.16 | 0.29 | 0.24 | 0.926 | Cl 38% |
| 21 | 6.05 to 6.61 | 0.43 | 0.25 | 0.920 | O 48% |
| 22 | 6.30 to 6.75 | 0.45 | 0.15 | 0.914 | O 52% |
| 23 | 6.53 to 6.86 | 0.25 | 0.23 | 0.908 | O 62% |
| 24 | 6.57 to 6.96 | 0.32 | 0.20 | 0.906 | O 57% |
| 25 | 6.88 to 7.15 | 0.35 | 0.12 | 0.901 | O 58% |
| 26 | 6.93 to 7.33 | 0.34 | 0.14 | 0.899 | O 54% |
| 27 | 7.23 to 7.61 | 0.26 | 0.15 | 0.891 | O 60% |
| 28 | 7.26 to 7.75 | 0.20 | 0.13 | 0.887 | O 64% |
| 29 | 7.63 to 7.92 | 0.31 | 0.13 | 0.880 | O 58% |
| 30 | 7.69 to 8.25 | 0.35 | 0.10 | 0.875 | O 58% |
| 31 | 8.08 to 8.52 | 0.52 | 0.15 | 0.867 | O 49% |
| 32 | 8.19 to 8.55 | 0.70 | 0.13 | 0.862 | O 40% |
| 33 | 8.48 to 8.75 | 0.73 | 0.14 | 0.855 | Cl 39% |
| 34 | 8.58 to 8.98 | 0.71 | 0.13 | 0.851 | O 42% |
| 35 | 8.83 to 9.18 | 0.76 | 0.16 | 0.844 | O 47% |
| 36 | 8.85 to 9.23 | 0.73 | 0.12 | 0.841 | O 53% |
| 37 | 9.08 to 9.48 | 0.79 | 0.10 | 0.836 | O 52% |
| 38 | 9.10 to 9.58 | 0.76 | 0.13 | 0.832 | O 42% |
| 39 | 9.48 to 10.05 | 0.87 | 0.11 | 0.821 | Zr 36% |
| 40 | 9.57 to 10.22 | 0.97 | 0.12 | 0.813 | Zr 45% |
| 41 | 11.21 to 11.68 | 2.64 | 0.10 | 0.765 | O 77% |
| 42 | 11.24 to 11.70 | 2.67 | 0.14 | 0.763 | O 75% |
| 43 | 11.70 to 12.49 | 2.31 | 0.21 | 0.739 | O 73% |
| 44 | 11.89 to 12.92 | 2.12 | 0.31 | 0.727 | O 74% |
| 45 | 12.97 to 14.27 | 1.06 | 0.17 | 0.683 | O 83% |
| 46 | 12.98 to 15.24 | 1.15 | 0.32 | 0.669 | O 77% |
| 47 | 14.78 to 16.28 | 0.78 | 0.05 | 0.612 | O 80% |
| 48 | 14.83 to 16.68 | 0.72 | 0.05 | 0.606 | O 77% |
| 49 | 17.32 to 17.71 | 0.38 | 0.02 | 0.540 | O 91% |
| 50 | 17.33 to 17.80 | 0.38 | 0.03 | 0.539 | O 91% |
| 51 | 17.81 to 18.04 | 0.35 | 0.03 | 0.525 | O 89% |
| 52 | 17.82 to 18.14 | 0.38 | 0.02 | 0.523 | O 89% |
| 53 | 19.34 to 19.67 | −0.44 | 0.02 | 0.471 | B 74% |
| 54 | 19.41 to 19.68 | −0.44 | 0.03 | 0.469 | B 74% |
| 55 | 19.71 to 20.23 | −0.35 | 0.03 | 0.455 | B 71% |
| 56 | 19.76 to 20.57 | −0.32 | 0.04 | 0.453 | B 70% |
| 57 | 21.97 to 22.78 | 0.62 | 0.03 | 0.382 | O 89% |
| 58 | 22.07 to 22.83 | 0.60 | 0.03 | 0.380 | O 89% |
| 59 | 22.27 to 23.41 | 0.62 | 0.02 | 0.363 | O 87% |
| 60 | 22.93 to 23.89 | 0.63 | 0.01 | 0.349 | O 86% |
| 61 | 29.79 to 30.04 | 0.26 | 0.00 | 0.195 | O 92% |
| 62 | 29.85 to 30.08 | 0.26 | 0.01 | 0.193 | O 92% |
| 63 | 30.09 to 30.34 | 0.26 | 0.01 | 0.189 | O 92% |
| 64 | 30.12 to 30.40 | 0.26 | 0.00 | 0.187 | O 92% |
| 65 | 35.11 to 35.73 | 0.30 | 0.01 | 0.112 | B 67% |
| 66 | 35.18 to 35.83 | 0.30 | 0.01 | 0.111 | B 67% |
| 67 | 35.77 to 36.96 | 0.33 | 0.01 | 0.103 | B 67% |
| 68 | 35.96 to 37.49 | 0.32 | 0.01 | 0.100 | B 66% |
| 69 | 41.67 to 42.95 | 0.72 | 0.02 | 0.053 | B 74% |
| 70 | 42.03 to 43.13 | 0.70 | 0.02 | 0.051 | B 73% |
| 71 | 43.36 to 45.00 | 0.61 | 0.02 | 0.044 | B 71% |
| 72 | 43.43 to 45.45 | 0.59 | 0.02 | 0.042 | B 71% |

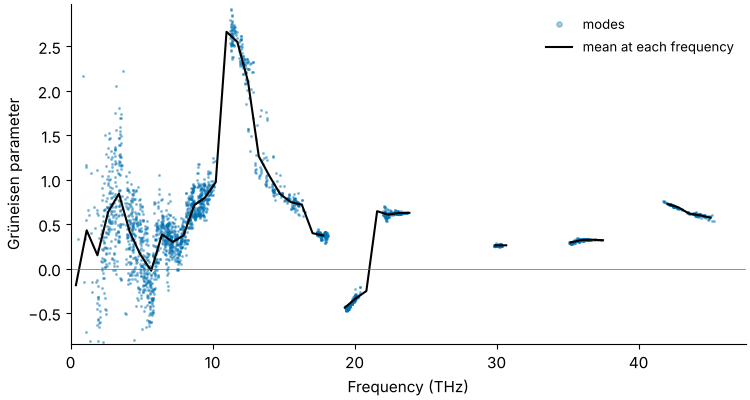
The volume Grüneisen parameters of 2,500 modes of S3 picked at random from the mesh, of which 4 lie outside the plot. A positive one softens as the crystal swells. Modes with a negative one hold 14.8% of the heat capacity at 300 K.

#### Expansion to first order

Warming at a fixed cell builds up a thermal pressure, positive in compression, whose slope with temperature is Σ c·γᵢ/V over the modes, where c is a mode's heat capacity. Letting the cell yield turns that into α = S·Σ c·γ/V. At 300 K, Cv = 2.0428 k per atom and V = 13.525 Å³ per atom, so Cv/V = 2.0854 MPa/K.

| Direction | γ, weighted by heat capacity | Thermal pressure's slope (MPa/K) | α (10⁻⁶/K) |
| --- | --- | --- | --- |
| xx | 0.612 | 1.276 | 17.23 |
| yy | 0.648 | 1.352 | 5.07 |
| zz | 0.409 | 0.852 | −4.12 |
| yz | 0.000 | 0.000 | 0.00 |
| xz | 0.000 | 0.000 | 0.00 |
| xy | 0.000 | 0.000 | 0.00 |

The first three add up to a volume coefficient of 18.2×10⁻⁶/K, and the shears are engineering strains. The tensor's principal values are −4.1, 5.1, 17.2×10⁻⁶/K. Zero-point motion alone swells the static cell by 0.60% in volume. The heat capacity at constant pressure adds T·V·α·C·α, which is 0.0074 k per atom at 300 K.

| T (K) | γ = αBV/Cv | α along a (10⁻⁶/K) | along b | along c | α volume | Volume over the static one (%) | Cp (J/(K mol of atoms)) |
| --- | --- | --- | --- | --- | --- | --- | --- |
| 30 | 0.948 | 2.36 | 0.09 | −1.00 | 1.45 | 0.599 | 0.874 |
| 40 | 0.864 | 4.01 | 0.29 | −1.71 | 2.59 | 0.601 | 1.711 |
| 50 | 0.791 | 5.57 | 0.56 | −2.43 | 3.71 | 0.604 | 2.676 |
| 75 | 0.693 | 8.90 | 1.35 | −3.88 | 6.36 | 0.617 | 5.238 |
| 100 | 0.664 | 11.37 | 2.10 | −4.66 | 8.81 | 0.636 | 7.568 |
| 125 | 0.656 | 13.15 | 2.76 | −4.96 | 10.95 | 0.660 | 9.517 |
| 150 | 0.652 | 14.41 | 3.30 | −4.99 | 12.72 | 0.690 | 11.134 |
| 200 | 0.640 | 15.95 | 4.12 | −4.77 | 15.31 | 0.761 | 13.660 |
| 250 | 0.625 | 16.77 | 4.68 | −4.44 | 17.01 | 0.842 | 15.558 |
| 300 | 0.610 | 17.23 | 5.07 | −4.12 | 18.18 | 0.930 | 17.047 |
| 350 | 0.597 | 17.50 | 5.36 | −3.82 | 19.03 | 1.023 | 18.246 |
| 400 | 0.586 | 17.66 | 5.57 | −3.55 | 19.68 | 1.120 | 19.227 |
| 450 | 0.578 | 17.77 | 5.74 | −3.32 | 20.19 | 1.220 | 20.038 |
| 500 | 0.571 | 17.85 | 5.87 | −3.12 | 20.60 | 1.322 | 20.712 |
| 600 | 0.560 | 17.94 | 6.06 | −2.79 | 21.21 | 1.531 | 21.754 |
| 700 | 0.553 | 17.99 | 6.19 | −2.55 | 21.64 | 1.745 | 22.503 |
| 800 | 0.548 | 18.02 | 6.29 | −2.37 | 21.94 | 1.963 | 23.056 |
| 900 | 0.544 | 18.04 | 6.36 | −2.23 | 22.17 | 2.184 | 23.476 |
| 1000 | 0.542 | 18.06 | 6.41 | −2.13 | 22.34 | 2.406 | 23.802 |

Under 30 K the mesh is too coarse for the few modes that count.

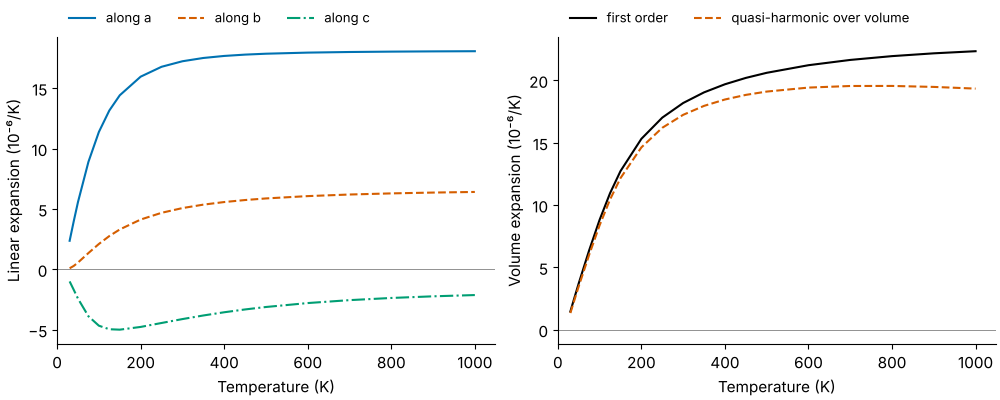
The coefficients of thermal expansion of S3, along the conventional cell's axes to first order (left) and of its volume (right). The quasi-harmonic curve ends where its least free energy leaves the volumes in the fit, or at 1,000 K.

#### The quasi-harmonic approximation over volume

At each of these volumes the cell's shape and the atoms were relaxed in the static potential, and the phonons were calculated again. Energies are in meV per atom, the static one being measured from the static minimum.

| Change (%) | Volume (Å³/atom) | Static energy | Static pressure (GPa) | Lowest mode (THz) | Mean (THz) | Phonons' free energy at 0 K | 300 K | 600 K | 900 K | In the fit |
| --- | --- | --- | --- | --- | --- | --- | --- | --- | --- | --- |
| −3.5 | 13.051 | 4.00 | 2.843 | 0.43 | 14.501 | 89.96 | 64.94 | −12.46 | −124.08 | yes |
| −2.0 | 13.254 | 1.25 | 1.524 | 0.43 | 14.400 | 89.33 | 63.95 | −14.09 | −126.41 | yes |
| −1.0 | 13.389 | 0.30 | 0.731 | 0.42 | 14.337 | 88.94 | 63.35 | −15.09 | −127.83 | yes |
| 0.0 | 13.525 | 0.00 | 0.000 | 0.42 | 14.278 | 88.58 | 62.78 | −16.02 | −129.16 | yes |
| 1.0 | 13.660 | 0.29 | −0.667 | 0.41 | 14.222 | 88.23 | 62.24 | −16.92 | −130.44 | yes |
| 2.0 | 13.795 | 1.11 | −1.282 | 0.41 | 14.170 | 87.90 | 61.74 | −17.74 | −131.60 | yes |
| 3.5 | 13.998 | 3.27 | −2.120 | 0.40 | 14.098 | 87.45 | 61.07 | −18.83 | −133.15 | yes |
| 5.0 | 14.201 | 6.45 | −2.889 | 0.39 | 14.029 | 87.03 | 60.46 | −19.79 | −134.51 | yes |
| 7.0 | 14.471 | 12.14 | −3.848 | 0.38 | 13.941 | 86.48 | 59.68 | −21.00 | −136.20 | yes |
| 9.5 | 14.809 | 21.48 | −4.987 | 0.37 | 13.829 | 85.79 | 58.69 | −22.57 | −138.42 | yes |

The static energy is fitted by a third-order Birch–Murnaghan curve, which gives the calculated pressures within 0.12 GPa, and the phonons' free energy by a parabola, which misses it at 300 K by at most 0.081 meV per atom. Their sum F is least at the equilibrium volume. There B = V·∂²F/∂V², α = (∂s/∂V)/B with s the entropy, and Cp = Cv + T·V·B·α².

| T (K) | Volume (Å³/atom) | B (GPa) | α volume (10⁻⁶/K) | The same to first order | Cp (J/(K mol of atoms)) |
| --- | --- | --- | --- | --- | --- |
| 0 | 13.6126 | 68.4 | 0.0 | 0.0 | 0.000 |
| 50 | 13.6135 | 68.4 | 3.5 | 3.7 | 2.694 |
| 75 | 13.6152 | 68.4 | 6.0 | 6.4 | 5.262 |
| 100 | 13.6174 | 68.4 | 8.4 | 8.8 | 7.597 |
| 125 | 13.6209 | 68.5 | 10.4 | 10.9 | 9.548 |
| 150 | 13.6245 | 68.5 | 12.2 | 12.7 | 11.166 |
| 200 | 13.6337 | 68.5 | 14.6 | 15.3 | 13.688 |
| 250 | 13.6442 | 68.6 | 16.2 | 17.0 | 15.581 |
| 300 | 13.6557 | 68.7 | 17.2 | 18.2 | 17.065 |
| 350 | 13.6680 | 68.7 | 18.0 | 19.0 | 18.260 |
| 400 | 13.6803 | 68.8 | 18.5 | 19.7 | 19.237 |
| 450 | 13.6930 | 68.9 | 18.8 | 20.2 | 20.044 |
| 500 | 13.7062 | 68.9 | 19.1 | 20.6 | 20.715 |
| 600 | 13.7326 | 69.1 | 19.4 | 21.2 | 21.747 |
| 700 | 13.7594 | 69.3 | 19.5 | 21.6 | 22.485 |
| 800 | 13.7862 | 69.5 | 19.5 | 21.9 | 23.026 |
| 900 | 13.8130 | 69.6 | 19.5 | 22.2 | 23.432 |
| 1000 | 13.8398 | 69.9 | 19.3 | 22.3 | 23.743 |

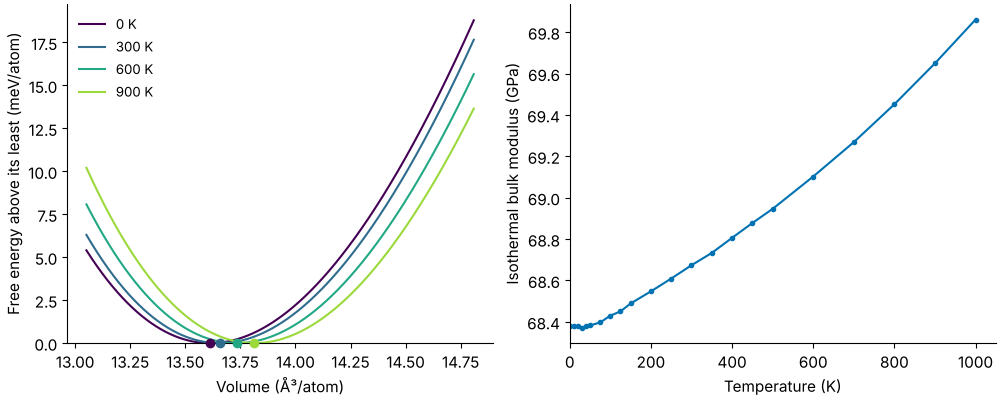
The fitted quasi-harmonic free energy of S3 against volume, each curve measured from its own lowest value, with a dot on each minimum that lies inside the range (left). The bulk modulus is the curvature at the minimum (right).

#### Error bars

The first-order calculation was repeated with a supercell of 1248 atoms, a mesh of 8×6×6 and strains of ±1.0%. Its lowest mode is 0.52 THz. At 300 K the two runs give the following.

| Run | α along a (10⁻⁶/K) | along b | along c | α volume | γ = αBV/Cv | Static B (GPa) | Cp (J/(K mol of atoms)) | Entropy (J/(K mol of atoms)) |
| --- | --- | --- | --- | --- | --- | --- | --- | --- |
| Main | 17.23 | 5.07 | −4.12 | 18.18 | 0.61 | 69.99 | 17.05 | 18.09 |
| Repeated | 17.70 | 5.34 | −4.57 | 18.46 | 0.62 | 69.93 | 17.05 | 18.10 |

The fit over volume was repeated without an outer volume.

| Fit | B (GPa) | α volume (10⁻⁶/K) |
| --- | --- | --- |
| All volumes | 68.67 | 17.23 |
| Without the smallest | 67.10 | 17.31 |
| Without the largest | 69.66 | 17.01 |

The potential was tested against r²SCAN+rVV10 in a cell of 24 atoms of S3, at rest and with every atom moved at random by about 0.06 Å along each axis, one way and then the opposite way. The part of the forces that changes sign is harmonic, and the part that keeps its sign is anharmonic.

| Part | DFT's rms force (eV/Å) | The potential's over DFT's, by least squares | Rms miss |
| --- | --- | --- | --- |
| Harmonic | 1.8936 | 1.03 | 4% |
| Anharmonic | 0.4340 | 1.03 | 4% |

Scaling each set of constants to match DFT gives a further row. The expansion goes as the cubic constants over the square of the harmonic ones, γ as their plain ratio, B as the harmonic ones, and the entropy as −1.5R times their logarithm.

| Value | Source | Arithmetic | Change |
| --- | --- | --- | --- |
| Volume expansion, first order (10⁻⁶/K) | supercell, mesh and strain | 18.46 − 18.18 | 0.28 |
| Volume expansion, first order (10⁻⁶/K) | the two theories | 17.23 − 18.18 | −0.95 |
| Volume expansion, first order (10⁻⁶/K) | the potential against DFT | 18.18 × (1.03²/1.03 − 1) | 0.55 |
| Volume expansion, quasi-harmonic over volume (10⁻⁶/K) | the two theories | 18.18 − 17.23 | 0.95 |
| Volume expansion, quasi-harmonic over volume (10⁻⁶/K) | the fit's range | 17.01 − 17.23 | −0.22 |
| Volume expansion, quasi-harmonic over volume (10⁻⁶/K) | the potential against DFT | 17.23 × (1.03²/1.03 − 1) | 0.52 |
| Grüneisen parameter, αBV/Cv | supercell, mesh and strain | 0.62 − 0.61 | 0.01 |
| Grüneisen parameter, αBV/Cv | the two theories | −0.95 × 0.0336, which is BV/Cv in 10⁶ K | −0.03 |
| Grüneisen parameter, αBV/Cv | the potential against DFT | 0.61 × (1.03/1.03 − 1) | 0.00 |
| Cp (J/(K mol of atoms)) | supercell, mesh and strain | 17.05 − 17.05 | 0.00 |
| Cp (J/(K mol of atoms)) | the expansion's bar | 2 × 1.13/26.41 × 0.06, which is Cp − Cv; 26.41 is the sum of the principal expansions without their signs | 0.01 |
| Vibrational entropy (J/(K mol of atoms)) | supercell, mesh and strain | 18.10 − 18.09 | 0.01 |
| Vibrational entropy (J/(K mol of atoms)) | the potential against DFT | 1.5R × ln 1.03 | 0.37 |
| Static bulk modulus (GPa) | supercell, mesh and strain | 69.93 − 69.99 | −0.06 |
| Static bulk modulus (GPa) | the potential against DFT | 69.99 × (1/1.03 − 1) | −2.04 |
| Bulk modulus, quasi-harmonic over volume (GPa) | the fit's range | 67.10 − 68.67 | −1.57 |
| Bulk modulus, quasi-harmonic over volume (GPa) | the potential against DFT | 68.67 × (1/1.03 − 1) | −2.00 |

A value's bar is the root of the sum of the squares of its changes, and at least one in the last place that is printed.

### The polymorph's values

| At 300 K | Value | Error bar | The bar covers |
| --- | --- | --- | --- |
| Volume expansion, first order (10⁻⁶/K) | 18.2 | ±1.1 | supercell, mesh and strain; the two theories; the potential against DFT |
| Volume expansion, quasi-harmonic over volume (10⁻⁶/K) | 17.2 | ±1.1 | the two theories; the fit's range; the potential against DFT |
| Grüneisen parameter, αBV/Cv | 0.61 | ±0.03 | supercell, mesh and strain; the two theories; the potential against DFT |
| Cp (J/(K mol of atoms)) | 17.05 | ±0.01 | supercell, mesh and strain; the expansion's bar |
| Vibrational entropy (J/(K mol of atoms)) | 18.09 | ±0.37 | supercell, mesh and strain; the potential against DFT |
| Static bulk modulus (GPa) | 70.0 | ±2.0 | supercell, mesh and strain; the potential against DFT |
| Bulk modulus, quasi-harmonic over volume (GPa) | 68.7 | ±2.5 | the fit's range; the potential against DFT |
| Cp (J/(g K)) | 0.551 | ±0.001 | supercell, mesh and strain; the expansion's bar |
| Debye temperature of the hot limit, from the mean square frequency (K) | 1138 | not calculated | nothing |

The linear expansion of S3 at 300 K, to first order and in 10⁻⁶/K, is:

| Run | Along a | Along b | Along c | Least principal value | Middle | Greatest |
| --- | --- | --- | --- | --- | --- | --- |
| Main | 17.2 | 5.1 | −4.1 | −4.1 | 5.1 | 17.2 |
| Repeated with other settings | 17.7 | 5.3 | −4.6 | −4.6 | 5.3 | 17.7 |

No bar covers anharmonicity beyond the quasi-harmonic level or the functional's error. The test against DFT enters only as overall ratios of the forces in a fixed cell, and strains nothing, so the potential's error can be far over these bars, most of all in the bulk modulus. No separate long-range electric term is added to the phonons, so the splitting of longitudinal from transverse optical modes is missing at Γ and rough near it. Values above room temperature assume that the phase survives.

The quasi-harmonic bulk modulus rises on warming here, which is suspect. The scan over volume keeps the shape of least static energy at each volume, and not that of least free energy. In another structure, where that was tested by freeing all six strains, it had left the expansion above 300 K too low. So the quasi-harmonic values are rough, most of all when hot.

## Inelastic neutron scattering of polymorph S3

The phonons here are calculated in the learned interatomic potential that was used for the structure search.

A neutron that creates a phonon loses that phonon's energy, so the scattering at each momentum transfer Q maps the spectrum. For one mode of angular frequency ω and eigenvector e, the strength is |Σ b·exp(−Q·U·Q/2)·(Q·e)/√m|²·(n + 1)·ħ/(2ω). Σ runs over the primitive cell's N atoms, b is the natural element's coherent scattering length in pymatgen's table, U the atom's mean square displacement, m its mass and n the mode's occupation. The dynamical matrix is taken at Q with the atoms' positions in its phases, so e already holds the phase factor through which the atoms interfere. S(Q, E) is the sum of the strengths in an energy bin, averaged over the directions of Q, and divided by N and by the bin's width. Modes under 0.1 THz are left out.

### Polymorph S3

The phonons are the learned potential's, from a supercell of 3048 atoms. In each of 40 shells of Q, 0.25 1/Å thick, 100 vectors were drawn at random. The table gives S(Q, E) in thousandths of fm² per meV and atom, averaged over ranges of Q in 1/Å. Empty rows are skipped. Below the optical modes the scattering comes from few of the vectors, and is the least sure. Warming fills the low modes, but its thermal factor also weakens every one-phonon line, so the warm spectrum can lie under the cold one at high energies.

| Energy (meV) | 20 K, Q 0 to 2 | 20 K, Q 2 to 4 | 20 K, Q 4 to 6 | 20 K, Q 6 to 8 | 20 K, Q 8 to 10 | 300 K, Q 2 to 10 |
| --- | --- | --- | --- | --- | --- | --- |
| 0.0 to 2.6 | 0.0 | 1.0 | 10.5 | 4.5 | 14.3 | 53.9 |
| 2.6 to 5.2 | 0.1 | 3.6 | 13.5 | 17.8 | 39.0 | 82.3 |
| 5.2 to 7.8 | 1.0 | 11.7 | 33.8 | 58.6 | 86.1 | 144.9 |
| 7.8 to 10.4 | 4.3 | 44.3 | 106.1 | 209.9 | 287.5 | 353.8 |
| 10.4 to 13.0 | 4.0 | 41.9 | 107.8 | 197.5 | 296.9 | 287.4 |
| 13.0 to 15.6 | 4.0 | 34.9 | 86.6 | 159.3 | 230.2 | 194.1 |
| 15.6 to 18.2 | 3.5 | 27.6 | 72.1 | 126.8 | 187.7 | 150.9 |
| 18.2 to 20.9 | 4.0 | 29.7 | 73.0 | 140.0 | 197.1 | 142.7 |
| 20.9 to 23.5 | 4.1 | 28.1 | 71.1 | 129.9 | 187.9 | 126.0 |
| 23.5 to 26.1 | 3.6 | 24.1 | 64.2 | 112.8 | 172.1 | 105.1 |
| 26.1 to 28.7 | 3.7 | 24.4 | 62.7 | 106.6 | 164.9 | 95.0 |
| 28.7 to 31.3 | 3.3 | 22.1 | 56.0 | 101.8 | 143.3 | 84.7 |
| 31.3 to 33.9 | 2.8 | 15.7 | 44.1 | 75.1 | 111.5 | 62.9 |
| 33.9 to 36.5 | 3.2 | 17.9 | 50.6 | 88.4 | 132.0 | 70.7 |
| 36.5 to 39.1 | 4.1 | 19.4 | 53.7 | 93.9 | 145.5 | 74.3 |
| 39.1 to 41.7 | 1.6 | 7.7 | 23.0 | 39.0 | 59.9 | 30.6 |
| 41.7 to 44.3 | 0.1 | 0.6 | 1.6 | 2.9 | 4.5 | 2.3 |
| 44.3 to 46.9 | 0.4 | 3.1 | 9.6 | 15.2 | 23.1 | 12.3 |
| 46.9 to 49.5 | 1.1 | 5.3 | 19.9 | 28.7 | 47.5 | 24.3 |
| 49.5 to 52.1 | 1.0 | 4.9 | 15.9 | 25.4 | 41.1 | 20.5 |
| 52.1 to 54.7 | 0.3 | 1.9 | 6.0 | 9.3 | 15.4 | 7.5 |
| 54.7 to 57.3 | 0.4 | 2.5 | 8.2 | 11.8 | 21.2 | 9.8 |
| 57.3 to 59.9 | 0.3 | 2.0 | 7.7 | 11.9 | 17.3 | 8.6 |
| 59.9 to 62.6 | 0.3 | 1.6 | 4.5 | 6.9 | 10.7 | 5.2 |
| 62.6 to 65.2 | 0.5 | 2.1 | 7.0 | 11.0 | 17.9 | 8.3 |
| 65.2 to 67.8 | 0.6 | 1.9 | 7.3 | 10.5 | 18.6 | 8.2 |
| 67.8 to 70.4 | 0.0 | 0.1 | 0.3 | 0.4 | 1.0 | 0.4 |
| 70.4 to 73.0 | 0.5 | 3.2 | 13.2 | 20.3 | 31.8 | 14.3 |
| 73.0 to 75.6 | 1.2 | 4.9 | 21.2 | 32.8 | 50.9 | 23.0 |
| 78.2 to 80.8 | 0.2 | 3.6 | 10.2 | 16.8 | 25.7 | 11.2 |
| 80.8 to 83.4 | 0.3 | 7.5 | 20.7 | 34.7 | 51.5 | 22.9 |
| 83.4 to 86.0 | 0.0 | 0.5 | 1.3 | 2.8 | 4.7 | 1.8 |
| 88.6 to 91.2 | 0.1 | 0.2 | 0.7 | 1.5 | 2.0 | 0.9 |
| 91.2 to 93.8 | 0.5 | 3.0 | 13.5 | 20.2 | 33.0 | 14.4 |
| 93.8 to 96.4 | 0.5 | 1.8 | 8.4 | 13.2 | 20.3 | 9.0 |
| 96.4 to 99.0 | 0.3 | 0.8 | 4.6 | 5.6 | 8.9 | 4.1 |
| 122.5 to 125.1 | 1.3 | 4.1 | 13.2 | 25.5 | 34.5 | 15.6 |
| 125.1 to 127.7 | 0.5 | 1.5 | 5.0 | 9.7 | 12.2 | 5.7 |
| 143.3 to 146.0 | 0.2 | 1.8 | 2.2 | 6.0 | 9.5 | 4.0 |
| 146.0 to 148.6 | 0.3 | 3.8 | 5.0 | 13.0 | 18.0 | 8.3 |
| 148.6 to 151.2 | 0.2 | 3.3 | 3.9 | 11.7 | 14.2 | 6.9 |
| 151.2 to 153.8 | 0.1 | 1.1 | 1.5 | 3.6 | 5.2 | 2.4 |
| 153.8 to 156.4 | 0.0 | 0.1 | 0.1 | 0.5 | 0.8 | 0.3 |
| 172.0 to 174.6 | 0.1 | 1.4 | 1.6 | 4.1 | 7.1 | 2.9 |
| 174.6 to 177.2 | 0.2 | 2.7 | 3.3 | 8.8 | 13.6 | 5.9 |
| 177.2 to 179.8 | 0.0 | 0.7 | 0.7 | 1.9 | 2.3 | 1.2 |
| 179.8 to 182.4 | 0.2 | 2.2 | 2.4 | 6.6 | 9.3 | 4.2 |
| 182.4 to 185.0 | 0.1 | 1.6 | 2.0 | 4.9 | 7.9 | 3.4 |
| 185.0 to 187.7 | 0.0 | 0.4 | 0.6 | 1.5 | 2.3 | 1.0 |
| 187.7 to 190.3 | 0.0 | 0.0 | 0.0 | 0.0 | 0.3 | 0.1 |

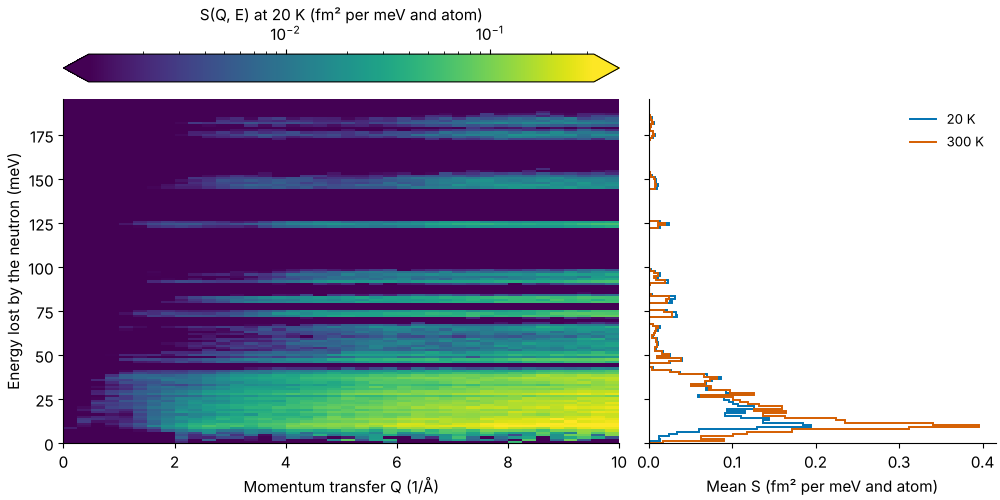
The coherent one-phonon scattering by a powder of S3 at 20 K (left, on a logarithmic scale), and its mean over Q from 2 to 10 1/Å at two temperatures (right). The speckle comes from sampling 100 vectors in each shell of Q.

These are the peaks of the mean spectrum at 20 K. A peak is a bin, 1.30 meV wide, that stands over three combined standard errors above the dip between it and any higher one. The search starts after the first bin that lies wholly above 0.1 THz, and at most the ten highest are listed.

| Energy (meV) | THz | S (fm² per meV and atom) | Standard error of S over ten batches of directions |
| --- | --- | --- | --- |
| 9.8 | 2.36 | 0.1944 | ±0.0033 |
| 17.6 | 4.25 | 0.1152 | ±0.0021 |
| 20.2 | 4.88 | 0.1259 | ±0.0028 |
| 28.0 | 6.77 | 0.1203 | ±0.0014 |
| 37.1 | 8.98 | 0.0863 | ±0.0017 |
| 47.6 | 11.50 | 0.0403 | ±0.0007 |
| 50.2 | 12.13 | 0.0260 | ±0.0006 |
| 72.3 | 17.49 | 0.0336 | ±0.0007 |
| 82.7 | 20.01 | 0.0313 | ±0.0006 |
| 124.4 | 30.09 | 0.0245 | ±0.0006 |

### Limits

The bars cover the sampling alone. Incoherent scattering, absorption, scattering by several phonons and the modes' widths are left out, as is which Q and E an instrument can reach. No separate long-range electric term is added to the phonons, so the splitting of longitudinal from transverse optical modes is missing at Γ and rough near it. Neutrons are strongly absorbed by natural B, and that absorption is left out.

## Powder patterns and thermal motion of polymorph S3

DFT here is VASP in r²SCAN+rVV10.

The phonons here are calculated in the learned interatomic potential that was used for the structure search.

A powder pattern is how a laboratory would recognise the phase. The lines' places follow from the cell by Bragg's law, λ = 2d sin θ, and their strengths from the structure factor F = Σ f·exp(−2π² g·U·g)·exp(2πi g·r), summed over the atoms. Here g is the reciprocal vector of length 1/d, r an atom's place, U its tensor of mean square displacements, and f its scattering strength. For X-rays f starts at the atomic number and falls with sin θ/λ, and for neutrons it's a fixed length, which doesn't grow with the atomic number. Both come from standard tables for neutral, natural atoms. The wavelength is set to λ = 1.5406 Å (copper Kα₁) throughout.

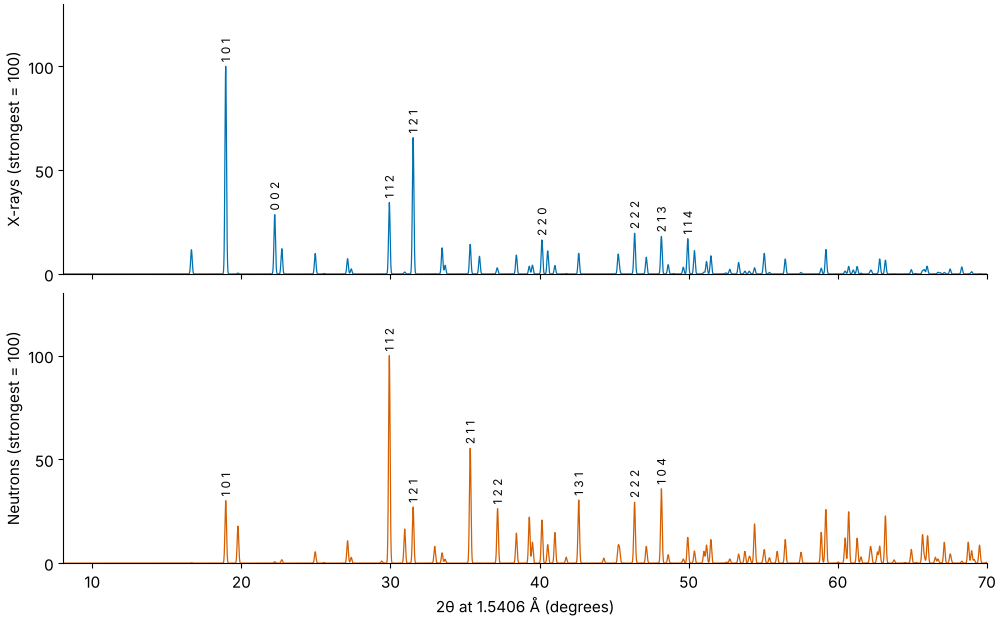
The calculated powder pattern of S3, for X-rays (top) and neutrons (bottom). Lines are given a full width of 0.12°, and some strong peaks are labelled, in the conventional cell of S3, by the reflection that adds the most at their top.

### Polymorph S3

DFT's static cell, in P2_12_12_1, has a = 5.741, b = 7.112 and c = 7.982 Å, with α = 90.0°, β = 90.0° and γ = 90.0°. The thermal strain comes from the learned potential's phonons in twelve strained cells. To first order it is the elastic compliance times Σ E·γ/V, where E is a mode's energy with its zero-point part, γ its Grüneisen tensor and V the volume. At 300 K that gives 0.56%, 0.27% and 0.10% along a, b and c. The cell then has a = 5.773, b = 7.131 and c = 7.989 Å, with α = 90.0°, β = 90.0° and γ = 90.0°, which is 0.9% larger in volume. The fractional coordinates are left as DFT's.

#### Thermal motion

An atom of mass m has U = Σ E·e·e*/(m·ω²), averaged over the mesh's wave vectors and summed over the branches, where E is a mode's energy with its zero-point part and e the atom's part of its eigenvector. These come from the learned potential's harmonic phonons, on a mesh of 10×8×8. A finite mesh misses a little of the longest waves' motion. At 300 K the distinct sites have the following, in Å², with B = 8π²U for the mean.

| Element and Wyckoff letter | x | y | z | Least U | Middle | Greatest | Mean U | B |
| --- | --- | --- | --- | --- | --- | --- | --- | --- |
| B a | 0.7634 | 0.0246 | 0.9819 | 0.0041 | 0.0053 | 0.0102 | 0.0065 | 0.51 |
| O a | 0.8080 | 0.8330 | 0.0069 | 0.0046 | 0.0061 | 0.0121 | 0.0076 | 0.60 |
| O a | 0.1622 | 0.6657 | 0.4236 | 0.0038 | 0.0075 | 0.0220 | 0.0111 | 0.88 |
| O a | 0.6234 | 0.0492 | 0.8433 | 0.0040 | 0.0048 | 0.0136 | 0.0075 | 0.59 |
| Cl a | 0.1800 | 0.9707 | 0.7069 | 0.0064 | 0.0085 | 0.0190 | 0.0113 | 0.89 |
| Zr a | 0.9464 | 0.2410 | 0.3007 | 0.0034 | 0.0039 | 0.0058 | 0.0044 | 0.34 |

| T (K) | Mean U of B | Mean U of O | Mean U of Cl | Mean U of Zr |
| --- | --- | --- | --- | --- |
| 0 | 0.0029 | 0.0034 | 0.0031 | 0.0011 |
| 100 | 0.0036 | 0.0043 | 0.0046 | 0.0018 |
| 200 | 0.0049 | 0.0064 | 0.0078 | 0.0030 |
| 300 | 0.0065 | 0.0087 | 0.0113 | 0.0044 |
| 400 | 0.0082 | 0.0112 | 0.0148 | 0.0057 |
| 600 | 0.0117 | 0.0163 | 0.0220 | 0.0085 |
| 900 | 0.0170 | 0.0242 | 0.0328 | 0.0127 |

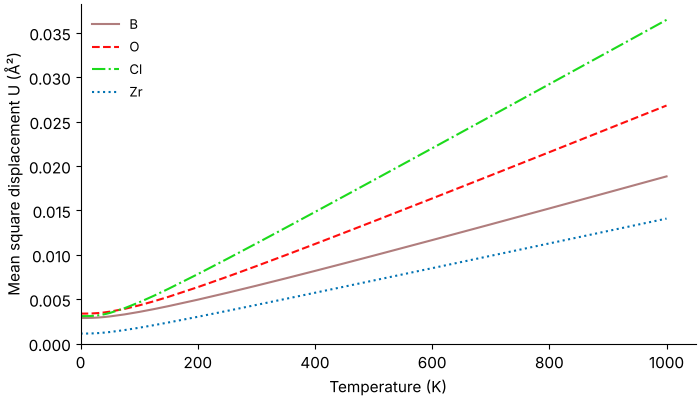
The harmonic mean square displacement along one direction in S3, averaged over directions and over each element's atoms. What remains at 0 K is zero-point motion.

#### The strongest X-ray line, worked through

For 1 0 1, d = 4.6792 Å, so 2θ = 18.95° and sin θ/λ = 0.1069 per Å. Each element's sum is over its atoms in the calculated cell of 24, and holds their phases and thermal factors.

| Element | f (electrons) | Sum, real part | Imaginary part |
| --- | --- | --- | --- |
| B | 3.96 | 0.000 | −0.047 |
| O | 7.15 | 0.000 | 3.343 |
| Cl | 15.02 | 0.000 | −1.628 |
| Zr | 36.00 | 0.000 | 3.570 |

Adding f times each sum gives |F| = 127.8 electrons. The line's strength is |F|² times the number of equivalent reflections, 4, times the Lorentz and polarisation factor (1 + cos²2θ)/(sin²θ·cos θ) = 70.9. Neutrons have the same form without the factor 1 + cos²2θ.

#### Lines

From 2θ = 3.1° to 70°, 84 distinct reflections reach 1% of the strongest for X-rays or for neutrons. Reflections that overlap are listed apart.

| h k l | d (Å) | 2θ (°) | Equivalents | X-ray F (electrons) | X-ray strength (strongest = 100) | Neutron F (fm) | Neutron strength (strongest = 100) |
| --- | --- | --- | --- | --- | --- | --- | --- |
| 0 1 1 | 5.3200 | 16.65 | 4 | 38.2 | 11.7 | 2.2 | 0.2 |
| 1 0 1 | 4.6792 | 18.95 | 4 | 127.8 | 100.0 | 29.1 | 30.1 |
| 1 1 0 | 4.4869 | 19.77 | 4 | 9.1 | 0.5 | 23.3 | 17.8 |
| 0 0 2 | 3.9946 | 22.24 | 2 | 114.0 | 28.6 | 7.4 | 0.7 |
| 1 1 1 | 3.9122 | 22.71 | 8 | 38.0 | 12.2 | 5.8 | 1.7 |
| 0 2 0 | 3.5655 | 24.95 | 2 | 75.5 | 9.8 | 23.0 | 5.5 |
| 1 0 2 | 3.2849 | 27.12 | 4 | 50.4 | 7.3 | 24.7 | 10.8 |
| 0 2 1 | 3.2559 | 27.37 | 4 | 29.2 | 2.4 | 12.6 | 2.8 |
| 1 2 0 | 3.0335 | 29.42 | 4 | 0.1 | 0.0 | 8.2 | 1.0 |
| 1 1 2 | 2.9835 | 29.92 | 8 | 85.5 | 34.4 | 58.3 | 100.0 |
| 2 0 0 | 2.8865 | 30.96 | 2 | 29.2 | 0.9 | 48.8 | 16.5 |
| 1 2 1 | 2.8360 | 31.52 | 8 | 125.0 | 65.7 | 31.8 | 27.0 |
| 2 0 1 | 2.7148 | 32.97 | 4 | 7.5 | 0.1 | 25.6 | 8.1 |
| 2 1 0 | 2.6756 | 33.46 | 4 | 82.5 | 12.6 | 20.4 | 5.0 |
| 0 2 2 | 2.6600 | 33.67 | 4 | 47.8 | 4.2 | 12.7 | 1.9 |
| 2 1 1 | 2.5371 | 35.35 | 8 | 66.0 | 14.3 | 50.6 | 55.3 |
| 0 1 3 | 2.4948 | 35.97 | 4 | 73.4 | 8.5 | 2.5 | 0.1 |
| 1 0 3 | 2.4182 | 37.15 | 4 | 38.8 | 2.2 | 10.5 | 1.1 |
| 1 2 2 | 2.4159 | 37.19 | 8 | 17.6 | 0.9 | 35.9 | 25.4 |
| 2 0 2 | 2.3396 | 38.45 | 4 | 81.8 | 9.1 | 39.5 | 14.5 |
| 1 1 3 | 2.2901 | 39.31 | 8 | 37.9 | 3.7 | 35.3 | 22.2 |
| 0 3 1 | 2.2783 | 39.52 | 4 | 57.4 | 4.2 | 33.8 | 10.1 |
| 2 2 0 | 2.2435 | 40.16 | 4 | 115.0 | 16.3 | 49.2 | 20.8 |
| 2 1 2 | 2.2230 | 40.55 | 8 | 67.8 | 11.1 | 23.0 | 8.9 |
| 1 3 0 | 2.1980 | 41.03 | 4 | 58.6 | 4.0 | 42.3 | 14.8 |
| 2 2 1 | 2.1599 | 41.79 | 8 | 9.7 | 0.2 | 13.5 | 2.9 |
| 1 3 1 | 2.1192 | 42.63 | 8 | 67.6 | 9.9 | 44.5 | 30.5 |
| 0 3 2 | 2.0427 | 44.31 | 4 | 0.1 | 0.0 | 18.3 | 2.4 |
| 1 2 3 | 2.0013 | 45.27 | 8 | 70.2 | 9.3 | 23.2 | 7.5 |
| 0 0 4 | 1.9973 | 45.37 | 2 | 58.5 | 1.6 | 41.9 | 6.1 |
| 2 0 3 | 1.9573 | 46.35 | 4 | 69.3 | 4.3 | 37.0 | 9.1 |
| 2 2 2 | 1.9561 | 46.38 | 8 | 94.2 | 15.9 | 40.1 | 21.4 |
| 1 3 2 | 1.9257 | 47.16 | 8 | 68.2 | 8.0 | 24.6 | 7.8 |
| 1 0 4 | 1.8875 | 48.17 | 4 | 87.5 | 6.3 | 60.5 | 22.9 |
| 2 1 3 | 1.8875 | 48.17 | 8 | 84.7 | 11.8 | 32.2 | 13.0 |
| 3 0 1 | 1.8708 | 48.63 | 4 | 74.4 | 4.5 | 25.8 | 4.1 |
| 2 3 0 | 1.8349 | 49.64 | 4 | 64.9 | 3.2 | 18.3 | 2.0 |
| 1 1 4 | 1.8247 | 49.94 | 8 | 106.0 | 17.0 | 32.5 | 12.4 |
| 3 1 1 | 1.8096 | 50.39 | 8 | 87.0 | 11.2 | 22.5 | 5.9 |
| 2 3 1 | 1.7883 | 51.03 | 8 | 24.2 | 0.8 | 22.4 | 5.7 |
| 0 4 0 | 1.7827 | 51.20 | 2 | 129.2 | 6.0 | 55.6 | 8.7 |
| 0 3 3 | 1.7733 | 51.49 | 4 | 111.4 | 8.8 | 45.1 | 11.3 |
| 3 0 2 | 1.7337 | 52.76 | 4 | 57.7 | 2.2 | 19.4 | 2.0 |
| 2 2 3 | 1.7158 | 53.35 | 8 | 65.0 | 5.5 | 20.4 | 4.4 |
| 1 4 0 | 1.7034 | 53.77 | 4 | 45.6 | 1.3 | 33.1 | 5.7 |
| 1 3 3 | 1.6952 | 54.05 | 8 | 29.3 | 1.1 | 13.3 | 1.8 |
| 3 2 0 | 1.6934 | 54.11 | 4 | 24.3 | 0.4 | 20.4 | 2.1 |
| 3 1 2 | 1.6846 | 54.42 | 8 | 49.2 | 3.0 | 43.0 | 18.9 |
| 2 3 2 | 1.6674 | 55.03 | 8 | 45.8 | 2.5 | 11.5 | 1.3 |
| 1 4 1 | 1.6659 | 55.08 | 8 | 82.4 | 8.2 | 23.3 | 5.4 |
| 3 2 1 | 1.6566 | 55.42 | 8 | 25.2 | 0.8 | 16.3 | 2.6 |
| 2 0 4 | 1.6424 | 55.94 | 4 | 1.3 | 0.0 | 34.0 | 5.7 |
| 0 4 2 | 1.6280 | 56.48 | 4 | 112.1 | 7.2 | 48.6 | 11.4 |
| 2 1 4 | 1.6005 | 57.54 | 8 | 25.5 | 0.7 | 23.7 | 5.2 |
| 1 4 2 | 1.5669 | 58.89 | 8 | 51.6 | 2.8 | 40.5 | 14.8 |
| 3 0 3 | 1.5597 | 59.19 | 4 | 69.2 | 2.5 | 54.7 | 13.4 |
| 0 1 5 | 1.5592 | 59.21 | 4 | 115.5 | 6.9 | 50.0 | 11.2 |
| 3 2 2 | 1.5591 | 59.22 | 8 | 50.9 | 2.7 | 15.1 | 2.0 |
| 0 3 4 | 1.5291 | 60.50 | 4 | 53.2 | 1.4 | 52.9 | 12.1 |
| 3 1 3 | 1.5237 | 60.73 | 8 | 61.2 | 3.6 | 53.6 | 24.7 |
| 2 4 0 | 1.5168 | 61.04 | 4 | 63.1 | 1.9 | 1.2 | 0.0 |
| 2 3 3 | 1.5110 | 61.30 | 8 | 61.4 | 3.6 | 37.7 | 12.1 |
| 1 1 5 | 1.5052 | 61.56 | 8 | 20.3 | 0.4 | 18.8 | 3.0 |
| 2 2 4 | 1.4918 | 62.18 | 8 | 33.5 | 1.0 | 26.9 | 6.0 |
| 2 4 1 | 1.4902 | 62.25 | 8 | 38.3 | 1.4 | 23.1 | 4.4 |
| 0 4 3 | 1.4814 | 62.66 | 4 | 15.8 | 0.1 | 36.0 | 5.3 |
| 1 3 4 | 1.4782 | 62.81 | 8 | 89.6 | 7.2 | 31.6 | 8.2 |
| 3 3 1 | 1.4701 | 63.20 | 8 | 86.5 | 6.6 | 53.0 | 22.8 |
| 0 2 5 | 1.4581 | 63.78 | 4 | 13.4 | 0.1 | 19.8 | 1.6 |
| 1 4 3 | 1.4349 | 64.93 | 8 | 49.7 | 2.1 | 29.2 | 6.6 |
| 4 0 1 | 1.4203 | 65.69 | 4 | 61.0 | 1.5 | 59.4 | 13.5 |
| 2 4 2 | 1.4180 | 65.81 | 8 | 49.7 | 2.0 | 19.6 | 3.0 |
| 4 1 0 | 1.4146 | 65.99 | 4 | 89.3 | 3.2 | 23.6 | 2.1 |
| 1 2 5 | 1.4137 | 66.03 | 8 | 29.6 | 0.7 | 39.2 | 11.7 |
| 0 5 1 | 1.4040 | 66.55 | 4 | 9.0 | 0.0 | 27.5 | 2.8 |
| 3 3 2 | 1.4007 | 66.73 | 8 | 31.8 | 0.8 | 16.3 | 2.0 |
| 4 1 1 | 1.3929 | 67.15 | 8 | 30.1 | 0.7 | 36.7 | 10.0 |
| 3 0 4 | 1.3858 | 67.54 | 4 | 78.4 | 2.4 | 32.8 | 4.0 |
| 1 5 0 | 1.3846 | 67.61 | 4 | 7.3 | 0.0 | 17.0 | 1.1 |
| 2 1 5 | 1.3718 | 68.32 | 8 | 66.9 | 3.4 | 11.5 | 1.0 |
| 1 5 1 | 1.3642 | 68.76 | 8 | 6.9 | 0.0 | 37.4 | 10.1 |
| 3 1 4 | 1.3603 | 68.98 | 8 | 38.6 | 1.1 | 28.9 | 6.0 |
| 4 0 2 | 1.3574 | 69.15 | 4 | 3.5 | 0.0 | 22.4 | 1.8 |
| 2 3 4 | 1.3512 | 69.51 | 8 | 12.0 | 0.1 | 34.9 | 8.7 |

### Limits

Texture, absorption, anomalous scattering and diffuse scattering are left out. Neutrons are strongly absorbed by natural B, and that absorption is left out. No separate long-range electric term is added to the phonons, so the splitting of longitudinal from transverse optical modes is missing at Γ and rough near it.

## Local structure and the atoms' vibrations of polymorph S3

The phonons here are calculated in the learned interatomic potential that was used for the structure search.

Total scattering and X-ray absorption fine structure see distances between atoms, blurred by vibration. Neighbours tend to move together, so the blur is less than their separate motions would give. For two atoms joined by the unit vector d, the mean square relative displacement is σ² = d·U₁·d + d·U₂·d − 2⟨(d·u₁)(d·u₂)⟩, where U is an atom's own mean square displacement and the last term is summed over all the phonons with their phases.

### Polymorph S3

The phonons are the learned potential's, from a supercell of 3048 atoms and a mesh of 10×8×8 wave vectors. Distances are those of its static structure, with no thermal expansion.

#### Near contacts

Each row is a set of contacts that symmetry makes equal, in the first shell of its two elements. Two elements are listed if their shortest distance is within 1.25 times the larger of their nearest-neighbour distances. A shell ends at the widest gap in their distances that begins within 1.35 times the shortest. σ² is in Å². The last column is the share of the two atoms' separate motion at 300 K that their moving together removes.

| Pair | Length (Å) | In the primitive cell | σ² at 20 K | σ² at 100 K | σ² at 200 K | σ² at 300 K | σ² at 450 K | σ² at 600 K | Correlation |
| --- | --- | --- | --- | --- | --- | --- | --- | --- | --- |
| B–O | 1.327 | 4 | 0.0019 | 0.0019 | 0.0019 | 0.0019 | 0.0020 | 0.0021 | 78% |
| B–O | 1.376 | 4 | 0.0022 | 0.0022 | 0.0022 | 0.0022 | 0.0024 | 0.0026 | 73% |
| B–O | 1.400 | 4 | 0.0024 | 0.0024 | 0.0024 | 0.0025 | 0.0026 | 0.0029 | 77% |
| B–Cl | 3.107 | 4 | 0.0062 | 0.0074 | 0.0105 | 0.0142 | 0.0201 | 0.0262 | 21% |
| B–Cl | 3.319 | 4 | 0.0077 | 0.0105 | 0.0166 | 0.0234 | 0.0339 | 0.0446 | 10% |
| B–Cl | 3.500 | 4 | 0.0054 | 0.0067 | 0.0099 | 0.0135 | 0.0192 | 0.0250 | 23% |
| B–Cl | 3.646 | 4 | 0.0051 | 0.0062 | 0.0090 | 0.0122 | 0.0173 | 0.0225 | 36% |
| Cl–O | 2.801 | 4 | 0.0038 | 0.0040 | 0.0050 | 0.0063 | 0.0086 | 0.0111 | 54% |
| Zr–O | 1.960 | 4 | 0.0018 | 0.0019 | 0.0020 | 0.0023 | 0.0028 | 0.0034 | 71% |
| Zr–O | 2.124 | 4 | 0.0025 | 0.0026 | 0.0029 | 0.0034 | 0.0044 | 0.0055 | 61% |
| Zr–O | 2.131 | 4 | 0.0024 | 0.0025 | 0.0029 | 0.0035 | 0.0046 | 0.0059 | 56% |
| Zr–O | 2.187 | 4 | 0.0028 | 0.0029 | 0.0034 | 0.0042 | 0.0056 | 0.0072 | 53% |
| Zr–O | 2.254 | 4 | 0.0032 | 0.0033 | 0.0040 | 0.0051 | 0.0069 | 0.0088 | 49% |
| Zr–Cl | 2.553 | 4 | 0.0025 | 0.0026 | 0.0035 | 0.0046 | 0.0065 | 0.0085 | 61% |
| Zr–Cl | 2.694 | 4 | 0.0032 | 0.0038 | 0.0055 | 0.0077 | 0.0111 | 0.0146 | 44% |

Where a shell is narrow, a measurement sees its thermal σ² and the static variance of its lengths added together. By kind, and split at any gap of over 0.2 Å, these are:

| Pair | Contacts in the primitive cell | Mean length (Å) | Static variance (Å²) | Thermal σ² at 20 K (Å²) | At 300 K | Range of lengths (Å) | Range of σ² at 300 K |
| --- | --- | --- | --- | --- | --- | --- | --- |
| B–O | 12 | 1.368 | 0.0009 | 0.0021 | 0.0022 | 1.327 to 1.400 | 0.0019 to 0.0025 |
| B–Cl from 3.11 Å | 4 | 3.107 | 0.0000 | 0.0062 | 0.0142 | 3.107 to 3.107 | 0.0142 to 0.0142 |
| B–Cl from 3.32 Å | 12 | 3.488 | 0.0179 | 0.0061 | 0.0163 | 3.319 to 3.646 | 0.0122 to 0.0234 |
| Cl–O | 4 | 2.801 | 0.0000 | 0.0038 | 0.0063 | 2.801 to 2.801 | 0.0063 to 0.0063 |
| Zr–O | 20 | 2.131 | 0.0095 | 0.0025 | 0.0037 | 1.960 to 2.254 | 0.0023 to 0.0051 |
| Zr–Cl | 8 | 2.623 | 0.0050 | 0.0029 | 0.0062 | 2.553 to 2.694 | 0.0046 to 0.0077 |

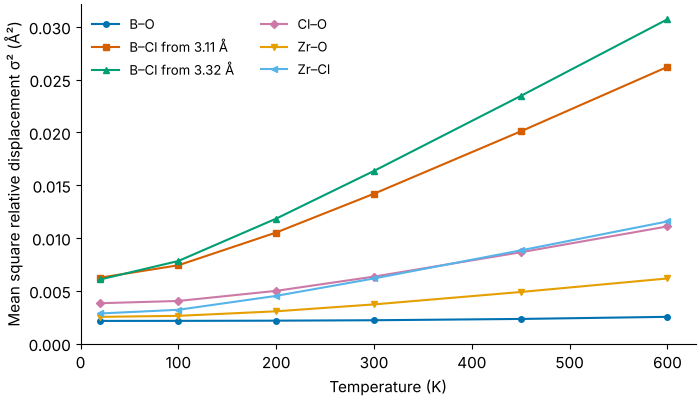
The mean σ² of each kind of near contact in S3. A stiff bond has a small value that rises slowly.

#### Pair distribution

Every pair within 13.5 Å adds a Gaussian of variance σ² at its distance. With ρᵢⱼ(r) the pairs of two elements per Å and per atom, each counted from both of its atoms, ρ the atoms per Å³ and w an element's weight, G(r) = Σ wᵢ·wⱼ·ρᵢⱼ(r)/(⟨w⟩²·r) − 4πr·ρ. Here ρ = 1/13.525. For X-rays w is taken as the atomic number, and for neutrons it is the natural element's scattering length in pymatgen's table. At 300 K, in 1/Å²:

| r (Å) | X-rays | neutrons |
| --- | --- | --- |
| 1.20 | −1.11 | −1.09 |
| 1.30 | −0.67 | 0.77 |
| 1.40 | −0.48 | 1.71 |
| 1.50 | −1.34 | −1.18 |
| 1.60 | −1.49 | −1.49 |
| 1.70 | −1.58 | −1.58 |
| 1.80 | −1.66 | −1.67 |
| 1.90 | −0.72 | −1.12 |
| 2.00 | 0.03 | −0.69 |
| 2.10 | 1.83 | 0.38 |
| 2.20 | 2.00 | 0.70 |
| 2.30 | −0.32 | −0.19 |
| 2.40 | −1.29 | −0.61 |
| 2.50 | 0.06 | −0.60 |
| 2.60 | 1.48 | 0.33 |
| 2.70 | 0.75 | 0.28 |
| 2.80 | −1.04 | −0.73 |
| 2.90 | −1.97 | −1.23 |
| 3.00 | −1.61 | −0.29 |
| 3.10 | −0.08 | 1.86 |
| 3.20 | 0.04 | 2.12 |
| 3.30 | −0.40 | 1.40 |
| 3.40 | −0.66 | 1.01 |
| 3.50 | −1.31 | 0.45 |
| 3.60 | −0.25 | −0.22 |
| 3.70 | 2.24 | −0.73 |
| 3.80 | −0.38 | −1.18 |
| 3.90 | −0.43 | −0.54 |
| 4.00 | 0.18 | 0.32 |
| 4.10 | −0.89 | −0.27 |
| 4.20 | 0.57 | −0.03 |
| 4.30 | 3.81 | 1.34 |
| 4.40 | 1.35 | 0.35 |
| 4.50 | −1.36 | −1.44 |
| 4.60 | −1.58 | −1.44 |
| 4.70 | −0.98 | −0.37 |
| 4.80 | −0.56 | 0.67 |
| 4.90 | −0.64 | 0.81 |
| 5.00 | −0.99 | 0.26 |
| 5.10 | −1.04 | −0.24 |
| 5.20 | −1.06 | −0.71 |
| 5.30 | −1.21 | −1.01 |
| 5.40 | −1.13 | −0.69 |
| 5.50 | −0.02 | 0.04 |
| 5.60 | 1.93 | 0.37 |
| 5.70 | 3.83 | 0.66 |
| 5.80 | 2.26 | 0.30 |
| 5.90 | 0.31 | −0.33 |
| 6.00 | −0.73 | −0.37 |
| 6.10 | −0.23 | 0.34 |
| 6.20 | 1.36 | 0.74 |
| 6.30 | 2.11 | 0.01 |
| 6.40 | 1.99 | −0.06 |
| 6.50 | 1.58 | 0.74 |
| 6.60 | 0.72 | 1.10 |
| 6.70 | 0.47 | 1.17 |
| 6.80 | −0.10 | 0.96 |
| 6.90 | −1.21 | 0.08 |
| 7.00 | −1.02 | −0.26 |
| 7.10 | −0.24 | −0.21 |
| 7.20 | −1.40 | −0.94 |
| 7.30 | −0.89 | −0.69 |
| 7.40 | −0.46 | 0.21 |
| 7.50 | −1.14 | 0.14 |
| 7.60 | −1.69 | −0.43 |
| 7.70 | −1.26 | −0.28 |
| 7.80 | −0.29 | 0.28 |
| 7.90 | 1.04 | 0.56 |
| 8.00 | 2.23 | 0.47 |

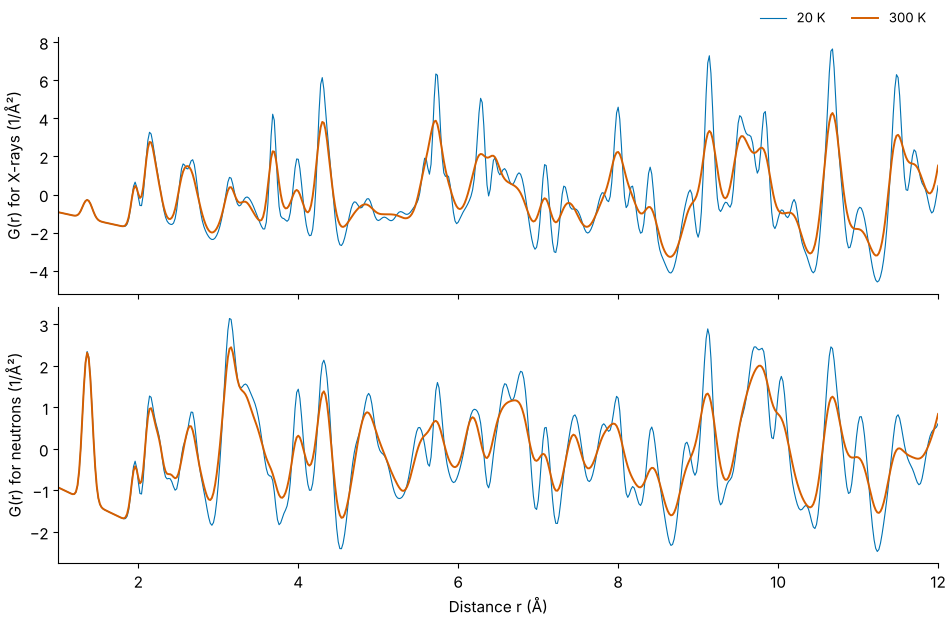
The reduced pair distribution function of S3 at 20 and 300 K, weighted for X-rays and for neutrons. The peaks' widths come from harmonic vibration alone, with no instrument's blur.

#### Kinetic energies and isotopes

An atom's kinetic energy K is half of its share of every mode's energy, and its mean force constant is its mass times its mean square angular frequency. K exceeds the classical 3kT/2 by an amount that, when hot, goes as the force constant over the mass, so among one element's sites the stiffest draws the heavy isotopes most. Modes too soft to count elsewhere are given their classical energy here. For a nominal isotope one unit heavier than the element's mean mass m, whether or not it has one, ln β = (K/kT − 3/2)/(m + 1), to first order in the mass. For the first site below at 300 K that is (89.452/25.852 − 1.5)/(10.81 + 1) = 165.97×10⁻³. Between two phases at equilibrium the difference of their 1000 ln β is the vibrational part of the fractionation, per thousand. In the heaviest elements the nucleus's size matters more.

| Element | Atoms | Nearest neighbour (Å) | K at 20 K (meV) | K at 300 K | K at 600 K | Force constant (N/m) | 1000 ln β at 300 K | At 600 K |
| --- | --- | --- | --- | --- | --- | --- | --- | --- |
| B | 4 | 1.327 | 83.476 | 89.452 | 110.119 | 636 | 165.97 | 53.33 |
| O | 4 | 1.400 | 45.160 | 58.264 | 88.818 | 305 | 44.34 | 12.81 |
| O | 4 | 1.327 | 47.736 | 61.722 | 91.530 | 392 | 52.21 | 15.90 |
| O | 4 | 1.376 | 50.563 | 62.235 | 91.365 | 378 | 53.38 | 15.71 |
| Cl | 4 | 2.553 | 17.900 | 41.971 | 79.188 | 93 | 3.39 | 0.87 |
| Zr | 4 | 1.960 | 20.926 | 43.487 | 80.039 | 367 | 1.98 | 0.52 |

### Limits

The motion is harmonic, so the peaks are symmetric. These values have no error bar of their own. No separate long-range electric term is added to the phonons, so the splitting of longitudinal from transverse optical modes is missing at Γ and rough near it. A shell ends at the widest gap in its distances that begins within 1.35 times the shortest. For loose contacts a small change of structure can move that end far, so their counts and means can't be compared between polymorphs. The B–Cl contacts stop at 3.646 Å, and the next is at 3.999 Å. The Cl–O contacts stop at 2.801 Å, and the next is at 3.082 Å. Neutrons are strongly absorbed by natural B, and that absorption is left out.
